# Simulated properties of Na2Cu4TeCl8, polymorph S533

The nominal charges in Na2Cu4TeCl8 are Na +1, Cu +2, Te -2 and Cl -1. A structure search gave the polymorphs and their orderings their names. “The learned potential” is the interatomic potential of that search. These logs supplement a report on the compound, whose other calculations supply the inputs that aren't derived here.

S533, an ordered state, as relaxed in r²SCAN+rVV10 with no U, in fractional coordinates:
P1; a 8.866, b 11.128, c 11.362, α 72.0, β 67.1, γ 86.8
Na 0.064 0.729 0.457
Na 0.474 0.832 0.132
Na 0.401 0.078 0.786
Na 0.807 0.145 0.485
Na 0.720 0.395 0.125
Na 0.119 0.502 0.801
Cu 0.662 0.727 0.830
Cu 0.687 0.816 0.428
Cu 0.114 0.886 0.680
Cu 0.962 0.853 0.079
Cu 0.002 0.050 0.149
Cu 0.016 0.151 0.760
Cu 0.234 0.238 0.106
Cu 0.315 0.194 0.425
Cu 0.328 0.402 0.496
Cu 0.343 0.483 0.092
Cu 0.772 0.556 0.356
Cu 0.613 0.520 0.765
Te 0.400 0.844 0.548
Te 0.732 0.175 0.880
Te 0.060 0.522 0.220
Cl 0.719 0.762 0.234
Cl 0.100 0.949 0.863
Cl 0.658 0.950 0.868
Cl 0.331 0.928 0.340
Cl 0.934 0.731 0.718
Cl 0.324 0.618 0.544
Cl 0.148 0.756 0.182
Cl 0.553 0.615 0.058
Cl 0.065 0.094 0.564
Cl 0.410 0.280 0.204
Cl 0.980 0.288 0.224
Cl 0.664 0.267 0.673
Cl 0.274 0.062 0.049
Cl 0.440 0.760 0.781
Cl 0.489 0.086 0.521
Cl 0.901 0.947 0.384
Cl 0.359 0.428 0.905
Cl 0.748 0.614 0.543
Cl 0.104 0.444 0.452
Cl 0.984 0.597 0.013
Cl 0.597 0.404 0.382
Cl 0.777 0.107 0.115
Cl 0.795 0.415 0.858
Cl 0.224 0.287 0.722
Na has 5 to 7 Cl at 2.70–3.25 Å; Cu has 3 or 4 Te/Cl at 2.20–2.64 Å; Te–Cl contacts of 2.55–2.75 Å.
By those neighbours, the Na polyhedra share corners and edges with one another and form sheets; the Cu polyhedra share corners and edges with one another and form a three-dimensional network. All the bonds between cations and anions together form a three-dimensional network.

A calculation below may use another cell or other axes, or relax the structure again.

## Thermal expansion and heat capacity of polymorph S533

The phonons here are calculated in the learned interatomic potential that was used for the structure search.

A harmonic crystal doesn't expand. A real one does because its frequencies change with strain, so that straining it can lower the phonons' free energy at the cost of some elastic energy. Two routes are taken. The first expands to first order about the static structure, which gives every direction. The second finds the least of the free energy over several volumes, which also gives the bulk modulus against temperature, but it keeps the static shape of the cell at each volume. Neither includes the change of frequency that the phonons' own amplitudes bring.

### Polymorph S533

The structure (P1, 45 atoms) was taken from DFT and relaxed again in the learned potential, since phonons need a structure at rest in the forces that are used. Its volume went from 21.765 to 22.163 Å³ per atom, a change of 1.8%, and the furthest that an atom moved within the cell was 0.562 Å. The conventional cell is then a = 8.904, b = 11.154 and c = 11.409 Å, with α = 71.9°, β = 68.0° and γ = 85.7°.

The force constants come from moving each of the 45 atoms of the primitive cell by ±0.02 Å along three axes, in a supercell of 270 atoms whose shortest repeat is 18.3 Å. On a mesh of 8×6×6 wave vectors, which avoids Γ, the frequencies reach 10.42 THz and average 4.21 THz. As interpolated, the lowest is imaginary, at 0.24i THz, and the 0.04% of the modes that are imaginary or under 0.1 THz are left out of every sum.

The softest interpolated modes were calculated again in supercells that hold their wave vectors, which are given in the conventional cell's reciprocal axes.

| q | Atoms in the supercell | Lowest mode as interpolated (THz) | Calculated directly (THz) |
| --- | --- | --- | --- |
| (−1/22, 1/11, 5/22) | 990 | 0.26i | 0.36 |
| (1/8, −1/8, −1/4) | 360 | 0.25i | 0.43 |

The mesh's modes are spread as follows, per atom of the crystal. Each mode is divided among the elements by their shares of its kinetic energy.

| Frequency (THz) | All | Na | Cl | Cu | Te |
| --- | --- | --- | --- | --- | --- |
| 0.00 to 0.35 | 0.0054 | 0.0003 | 0.0016 | 0.0026 | 0.0010 |
| 0.35 to 0.70 | 0.0696 | 0.0024 | 0.0133 | 0.0469 | 0.0070 |
| 0.70 to 1.04 | 0.1131 | 0.0053 | 0.0282 | 0.0675 | 0.0121 |
| 1.04 to 1.39 | 0.1833 | 0.0090 | 0.0487 | 0.1114 | 0.0142 |
| 1.39 to 1.74 | 0.2252 | 0.0117 | 0.0647 | 0.1344 | 0.0143 |
| 1.74 to 2.09 | 0.1793 | 0.0182 | 0.0676 | 0.0791 | 0.0145 |
| 2.09 to 2.43 | 0.1782 | 0.0261 | 0.0743 | 0.0625 | 0.0153 |
| 2.43 to 2.78 | 0.1412 | 0.0190 | 0.0688 | 0.0403 | 0.0132 |
| 2.78 to 3.13 | 0.1241 | 0.0153 | 0.0666 | 0.0323 | 0.0099 |
| 3.13 to 3.48 | 0.1128 | 0.0270 | 0.0681 | 0.0137 | 0.0040 |
| 3.48 to 3.82 | 0.1100 | 0.0322 | 0.0624 | 0.0115 | 0.0039 |
| 3.82 to 4.17 | 0.1360 | 0.0336 | 0.0838 | 0.0145 | 0.0040 |
| 4.17 to 4.52 | 0.1273 | 0.0398 | 0.0688 | 0.0127 | 0.0060 |
| 4.52 to 4.87 | 0.1338 | 0.0311 | 0.0770 | 0.0139 | 0.0117 |
| 4.87 to 5.21 | 0.1614 | 0.0311 | 0.0950 | 0.0157 | 0.0197 |
| 5.21 to 5.56 | 0.1117 | 0.0219 | 0.0655 | 0.0118 | 0.0124 |
| 5.56 to 5.91 | 0.1235 | 0.0315 | 0.0719 | 0.0144 | 0.0057 |
| 5.91 to 6.26 | 0.1207 | 0.0204 | 0.0778 | 0.0156 | 0.0069 |
| 6.26 to 6.60 | 0.0853 | 0.0124 | 0.0577 | 0.0092 | 0.0060 |
| 6.60 to 6.95 | 0.0461 | 0.0039 | 0.0337 | 0.0071 | 0.0015 |
| 6.95 to 7.30 | 0.0409 | 0.0024 | 0.0317 | 0.0048 | 0.0020 |
| 7.30 to 7.65 | 0.0861 | 0.0017 | 0.0718 | 0.0084 | 0.0042 |
| 7.65 to 7.99 | 0.0816 | 0.0013 | 0.0654 | 0.0116 | 0.0034 |
| 7.99 to 8.34 | 0.1019 | 0.0011 | 0.0857 | 0.0118 | 0.0032 |
| 8.34 to 8.69 | 0.0650 | 0.0008 | 0.0564 | 0.0049 | 0.0029 |
| 8.69 to 9.04 | 0.0528 | 0.0003 | 0.0395 | 0.0125 | 0.0005 |
| 9.04 to 9.38 | 0.0381 | 0.0002 | 0.0276 | 0.0102 | 0.0002 |
| 9.38 to 9.73 | 0.0222 | 0.0000 | 0.0135 | 0.0086 | 0.0000 |
| 10.08 to 10.43 | 0.0222 | 0.0000 | 0.0125 | 0.0097 | 0.0000 |

#### Heat capacity and entropy

With x = hν/kT, a mode adds k·x²eˣ/(eˣ − 1)² to the heat capacity, k[x/(eˣ − 1) − ln(1 − e⁻ˣ)] to the entropy, and hν/2 + kT ln(1 − e⁻ˣ) to the free energy. These are averaged over the mesh, and given per atom. The mean square frequency is 23.80 THz², which corresponds to a Debye temperature of (h/k)·√(5⟨ν²⟩/3) = 302 K.

| T (K) | Free energy (meV) | Energy (meV) | Entropy (k) | Cv (k) | Cv (J/(g K)) |
| --- | --- | --- | --- | --- | --- |
| 0 | 26.11 | 26.11 | 0.0000 | 0.0000 | 0.0000 |
| 30 | 25.74 | 26.82 | 0.4206 | 0.7104 | 0.1246 |
| 40 | 25.27 | 27.56 | 0.6642 | 0.9922 | 0.1740 |
| 50 | 24.59 | 28.53 | 0.9135 | 1.2467 | 0.2186 |
| 75 | 21.96 | 31.80 | 1.5220 | 1.7605 | 0.3087 |
| 100 | 18.07 | 36.00 | 2.0803 | 2.1143 | 0.3707 |
| 125 | 13.04 | 40.82 | 2.5792 | 2.3507 | 0.4121 |
| 150 | 7.00 | 46.07 | 3.0228 | 2.5100 | 0.4401 |
| 200 | −7.70 | 57.33 | 3.7737 | 2.6979 | 0.4730 |
| 250 | −25.33 | 69.19 | 4.3875 | 2.7974 | 0.4904 |
| 300 | −45.37 | 81.38 | 4.9031 | 2.8554 | 0.5006 |
| 350 | −67.47 | 93.77 | 5.3462 | 2.8917 | 0.5070 |
| 400 | −91.36 | 106.28 | 5.7340 | 2.9160 | 0.5112 |
| 450 | −116.82 | 118.89 | 6.0785 | 2.9329 | 0.5142 |
| 500 | −143.69 | 131.55 | 6.3882 | 2.9451 | 0.5163 |
| 600 | −201.13 | 157.01 | 6.9267 | 2.9613 | 0.5192 |
| 700 | −262.84 | 182.57 | 7.3840 | 2.9711 | 0.5209 |
| 800 | −328.22 | 208.20 | 7.7811 | 2.9775 | 0.5220 |
| 900 | −396.81 | 233.88 | 8.1321 | 2.9820 | 0.5228 |
| 1000 | −468.27 | 259.59 | 8.4465 | 2.9851 | 0.5234 |

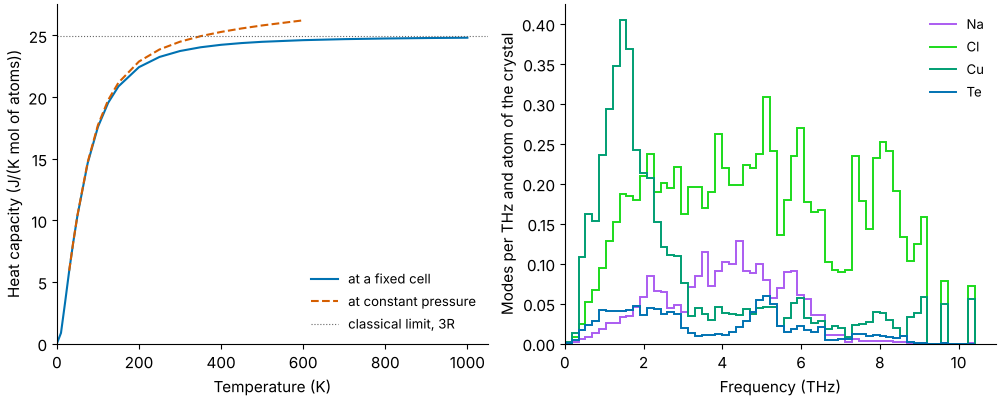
The lattice's heat capacity in S533 (left), and the density of the phonons from which it comes, divided among the elements by their shares of each mode's kinetic energy (right). The curve at constant pressure ends before the strain from warming passes 1.7% in the mean or 3% in one direction.

#### Stiffness

The cell was strained by ±0.6% in each of the six Voigt directions, with shears as engineering strains, and its atoms were relaxed each time. x, y and z are the Cartesian axes in which the conventional cell's unit vectors are a = (1.000, −0.016, −0.026), b = (0.056, 0.327, −0.943), c = (0.390, 0.921, 0.013). Stresses are in GPa, and positive in tension.

| Strain | xx | yy | zz | yz | xz | xy | Energy (meV/atom) | Largest shift (Å) |
| --- | --- | --- | --- | --- | --- | --- | --- | --- |
| +xx | 0.246 | 0.127 | 0.104 | 0.004 | 0.001 | −0.015 | 0.103 | 0.025 |
| −xx | −0.259 | −0.133 | −0.110 | −0.006 | −0.002 | 0.015 | 0.108 | 0.024 |
| +yy | 0.127 | 0.229 | 0.118 | 0.000 | 0.001 | 0.006 | 0.096 | 0.034 |
| −yy | −0.133 | −0.238 | −0.125 | 0.001 | −0.001 | −0.007 | 0.099 | 0.032 |
| +zz | 0.104 | 0.119 | 0.228 | 0.012 | −0.029 | 0.004 | 0.095 | 0.038 |
| −zz | −0.111 | −0.124 | −0.243 | −0.010 | 0.030 | −0.004 | 0.099 | 0.038 |
| +yz | 0.005 | −0.001 | 0.012 | 0.059 | 0.010 | 0.003 | 0.026 | 0.030 |
| −yz | −0.006 | 0.000 | −0.011 | −0.059 | −0.010 | −0.003 | 0.025 | 0.028 |
| +xz | 0.001 | 0.001 | −0.029 | 0.010 | 0.052 | −0.008 | 0.023 | 0.020 |
| −xz | −0.002 | −0.002 | 0.029 | −0.010 | −0.053 | 0.008 | 0.023 | 0.020 |
| +xy | −0.016 | 0.005 | 0.003 | 0.003 | −0.008 | 0.084 | 0.036 | 0.019 |
| −xy | 0.015 | −0.007 | −0.005 | −0.003 | 0.008 | −0.085 | 0.036 | 0.016 |

Each column of the stiffness is the difference between two such stresses over 0.012. So C₁₁ = (0.246 − (−0.259))/0.012 = 42.0 GPa. Making the matrix symmetric and giving it the relaxed structure's symmetry changes no entry by more than 0.1 GPa.

| C (GPa) | xx | yy | zz | yz | xz | xy |
| --- | --- | --- | --- | --- | --- | --- |
| xx | 42.0 | 21.7 | 17.9 | 0.8 | 0.2 | −2.5 |
| yy | 21.7 | 38.9 | 20.3 | −0.1 | 0.2 | 1.0 |
| zz | 17.9 | 20.3 | 39.2 | 1.9 | −4.9 | 0.6 |
| yz | 0.8 | −0.1 | 1.9 | 9.8 | 1.7 | 0.6 |
| xz | 0.2 | 0.2 | −4.9 | 1.7 | 8.7 | −1.3 |
| xy | −2.5 | 1.0 | 0.6 | 0.6 | −1.3 | 14.1 |

Its least eigenvalue is 5.9 GPa, so it resists every strain. Its inverse is the compliance S, and one over the sum of S's upper left nine entries is the static bulk modulus under even pressure, 26.0 GPa.

#### Grüneisen parameters

The force constants were calculated again in each of the twelve strained cells. A mode with eigenvector e and angular frequency ω then has γᵢ = −⟨e|∂D/∂εᵢ|e⟩/(2ω²) = −∂ln ω/∂εᵢ, where D is the dynamical matrix, and its volume parameter is the mean of γ along x, y and z. The optical modes at Γ are these. Modes within 0.005 THz share their mean. No separate long-range electric term is added to the phonons, so the splitting of longitudinal from transverse optical modes is missing at Γ and rough near it.

| Mode | THz | Mostly | γ xx | γ yy | γ zz | γ volume |
| --- | --- | --- | --- | --- | --- | --- |
| 4 | 0.52 | Cu 86% | −5.66 | −3.80 | −9.49 | −6.32 |
| 5 | 0.58 | Cu 76% | 11.15 | 4.69 | −2.45 | 4.46 |
| 6 | 0.81 | Cu 77% | 4.00 | 1.78 | −4.30 | 0.49 |
| 7 | 0.93 | Cu 71% | 2.93 | 0.66 | −1.73 | 0.62 |
| 8 | 0.98 | Cu 77% | −0.71 | 1.82 | −0.90 | 0.07 |
| 9 | 1.00 | Cu 75% | −1.62 | −3.08 | −5.40 | −3.37 |
| 10 | 1.06 | Cu 58% | −2.37 | −3.54 | −4.83 | −3.58 |
| 11 | 1.11 | Cu 49% | 0.94 | 1.74 | −0.80 | 0.62 |
| 12 | 1.17 | Cu 54% | 0.46 | 1.78 | 1.51 | 1.25 |
| 13 | 1.19 | Cu 76% | −0.18 | −0.90 | −2.28 | −1.12 |
| 14 | 1.24 | Cu 63% | 2.32 | 1.07 | 1.72 | 1.70 |
| 15 | 1.25 | Cu 47% | 1.59 | 0.88 | 0.80 | 1.09 |
| 16 | 1.31 | Cu 56% | 0.99 | 0.31 | −0.44 | 0.29 |
| 17 | 1.37 | Cu 65% | 1.53 | 1.27 | 0.22 | 1.01 |
| 18 | 1.42 | Cu 72% | 1.29 | 0.58 | 0.97 | 0.95 |
| 19 | 1.48 | Cu 68% | 0.80 | 0.87 | 0.41 | 0.69 |
| 20 | 1.49 | Cu 59% | 1.62 | 1.68 | 1.31 | 1.54 |
| 21 | 1.52 | Cu 60% | 0.74 | 1.58 | 1.17 | 1.17 |
| 22 | 1.52 | Cu 58% | 0.78 | 1.43 | 1.02 | 1.08 |
| 23 | 1.56 | Cu 66% | 1.18 | 0.85 | −0.05 | 0.66 |
| 24 | 1.59 | Cu 54% | 1.32 | 0.07 | 0.00 | 0.46 |
| 25 | 1.62 | Cu 58% | 1.47 | 0.23 | −0.04 | 0.55 |
| 26 | 1.66 | Cu 46% | 1.60 | −0.04 | −0.41 | 0.39 |
| 27 | 1.72 | Cu 47% | 0.54 | −0.52 | −1.00 | −0.32 |
| 28 | 1.75 | Cu 50% | 0.99 | 1.27 | 0.22 | 0.83 |
| 29 | 1.77 | Cu 48% | 0.94 | −0.29 | 0.12 | 0.26 |
| 30 | 1.86 | Cu 41% | 1.15 | 1.05 | 1.56 | 1.25 |
| 31 | 1.88 | Cu 49% | 0.34 | 1.50 | 1.47 | 1.10 |
| 32 | 1.89 | Cu 39% | 0.92 | 0.72 | 0.82 | 0.82 |
| 33 | 1.90 | Cl 41% | 1.18 | 1.10 | 1.88 | 1.39 |
| 34 | 2.03 | Cu 45% | 1.65 | 0.96 | 0.72 | 1.11 |
| 35 | 2.08 | Cu 39% | 1.17 | 0.79 | 1.05 | 1.00 |
| 36 | 2.10 | Cl 41% | 1.42 | 0.80 | 1.47 | 1.23 |
| 37 | 2.14 | Cl 45% | 1.24 | 0.76 | 1.05 | 1.01 |
| 38 | 2.17 | Cl 36% | 1.72 | 0.87 | 1.21 | 1.27 |
| 39 | 2.21 | Cl 43% | 1.31 | 0.98 | 0.72 | 1.00 |
| 40 | 2.23 | Cl 40% | 1.43 | 1.58 | 0.58 | 1.20 |
| 41 | 2.28 | Cl 43% | 1.42 | 0.76 | 1.15 | 1.11 |
| 42 | 2.36 | Cl 39% | 1.48 | 1.04 | 1.19 | 1.24 |
| 43 | 2.38 | Cl 46% | 1.35 | 1.89 | 1.79 | 1.68 |
| 44 | 2.41 | Cl 42% | 2.06 | 1.13 | 1.79 | 1.66 |
| 45 | 2.53 | Cu 40% | 1.64 | 0.58 | 0.95 | 1.06 |
| 46 | 2.56 | Cl 54% | 1.59 | 0.63 | 1.87 | 1.36 |
| 47 | 2.73 | Cu 41% | 1.61 | 1.64 | 1.58 | 1.61 |
| 48 | 2.77 | Cl 54% | 2.06 | 1.20 | 1.13 | 1.46 |
| 49 | 2.77 | Cl 56% | 2.06 | 1.20 | 1.13 | 1.46 |
| 50 | 2.83 | Cl 42% | 1.67 | 1.40 | 1.97 | 1.68 |
| 51 | 2.86 | Cl 60% | 1.76 | 2.19 | 1.19 | 1.71 |
| 52 | 2.97 | Cl 52% | 1.64 | 1.09 | 1.02 | 1.25 |
| 53 | 2.98 | Cl 51% | 1.55 | 1.60 | 1.55 | 1.57 |
| 54 | 3.01 | Cl 55% | 1.74 | 1.20 | 0.73 | 1.22 |
| 55 | 3.13 | Cl 68% | 2.03 | 1.58 | 0.91 | 1.50 |
| 56 | 3.22 | Cl 56% | 1.43 | 1.20 | 0.64 | 1.09 |
| 57 | 3.23 | Cl 56% | 1.86 | 1.44 | 1.07 | 1.46 |
| 58 | 3.32 | Cl 60% | 1.76 | 1.29 | 0.21 | 1.09 |
| 59 | 3.39 | Cl 59% | 2.53 | 1.66 | 0.23 | 1.47 |
| 60 | 3.43 | Cl 54% | 1.73 | 1.29 | 1.03 | 1.35 |
| 61 | 3.48 | Na 44% | 1.57 | 0.89 | 0.70 | 1.05 |
| 62 | 3.57 | Cl 53% | 2.14 | 1.54 | 1.63 | 1.77 |
| 63 | 3.61 | Cl 65% | 1.76 | 1.28 | 1.19 | 1.41 |
| 64 | 3.77 | Cl 79% | 1.13 | 1.19 | 0.63 | 0.99 |
| 65 | 3.80 | Cl 61% | 1.66 | 1.75 | 0.95 | 1.46 |
| 66 | 3.91 | Cl 53% | 2.55 | 0.97 | 1.04 | 1.52 |
| 67 | 3.93 | Cl 62% | 2.21 | 1.50 | 0.81 | 1.51 |
| 68 | 3.95 | Cl 59% | 1.97 | 0.96 | 0.65 | 1.19 |
| 69 | 4.01 | Cl 55% | 1.84 | 1.92 | 0.46 | 1.41 |
| 70 | 4.09 | Cl 63% | 1.67 | 1.69 | 0.67 | 1.34 |
| 71 | 4.15 | Cl 78% | 2.28 | 2.15 | 1.50 | 1.98 |
| 72 | 4.19 | Na 42% | 2.59 | 1.67 | 1.58 | 1.95 |
| 73 | 4.25 | Cl 63% | 2.27 | 1.72 | 1.37 | 1.79 |
| 74 | 4.32 | Cl 55% | 2.49 | 1.11 | 1.13 | 1.58 |
| 75 | 4.33 | Cl 50% | 3.04 | 1.26 | 1.53 | 1.94 |
| 76 | 4.40 | Cl 49% | 2.47 | 1.10 | 0.75 | 1.44 |
| 77 | 4.48 | Cl 54% | 2.91 | 1.43 | 1.46 | 1.93 |
| 78 | 4.50 | Cl 49% | 2.66 | 1.82 | 1.60 | 2.03 |
| 79 | 4.56 | Cl 66% | 1.80 | 1.99 | 1.45 | 1.75 |
| 80 | 4.61 | Cl 62% | 2.22 | 1.71 | 1.13 | 1.69 |
| 81 | 4.68 | Cl 66% | 2.19 | 1.17 | 0.85 | 1.40 |
| 82 | 4.77 | Cl 51% | 1.89 | 1.88 | 1.51 | 1.76 |
| 83 | 4.84 | Cl 51% | 1.84 | 2.36 | 1.89 | 2.03 |
| 84 | 4.85 | Cl 53% | 1.40 | 1.88 | 1.46 | 1.58 |
| 85 | 4.97 | Cl 51% | 2.35 | 1.87 | 1.74 | 1.99 |
| 86 | 4.99 | Cl 63% | 2.14 | 2.56 | 1.76 | 2.15 |
| 87 | 5.02 | Cl 53% | 2.16 | 1.76 | 1.40 | 1.77 |
| 88 | 5.10 | Cl 64% | 1.36 | 2.02 | 1.69 | 1.69 |
| 89 | 5.12 | Cl 66% | 1.17 | 1.23 | 0.98 | 1.13 |
| 90 | 5.17 | Cl 75% | 1.61 | 1.49 | 0.98 | 1.36 |
| 91 | 5.20 | Cl 64% | 2.00 | 1.09 | 1.11 | 1.40 |
| 92 | 5.23 | Cl 64% | 1.66 | 1.44 | 1.20 | 1.43 |
| 93 | 5.34 | Cl 56% | 1.69 | 0.98 | 0.96 | 1.21 |
| 94 | 5.36 | Cl 51% | 1.50 | 1.86 | 1.33 | 1.56 |
| 95 | 5.50 | Cl 57% | 1.25 | 1.75 | 1.06 | 1.35 |
| 96 | 5.54 | Cl 51% | 1.59 | 2.45 | 1.19 | 1.74 |
| 97 | 5.63 | Cl 62% | 1.41 | 1.49 | 0.92 | 1.27 |
| 98 | 5.76 | Cl 54% | 1.46 | 2.05 | 0.81 | 1.44 |
| 99 | 5.81 | Cl 58% | 1.11 | 1.60 | 1.13 | 1.28 |
| 100 | 5.86 | Cl 57% | 1.48 | 1.61 | 1.32 | 1.47 |
| 101 | 5.89 | Cl 69% | 1.51 | 1.14 | 0.55 | 1.07 |
| 102 | 5.98 | Cl 65% | 1.51 | 1.21 | 0.86 | 1.19 |
| 103 | 6.00 | Cl 65% | 1.45 | 0.98 | 0.85 | 1.09 |
| 104 | 6.03 | Cl 59% | 1.09 | 1.65 | 1.39 | 1.37 |
| 105 | 6.06 | Cl 66% | 1.31 | 0.87 | 0.76 | 0.98 |
| 106 | 6.10 | Cl 58% | 1.15 | 1.25 | 0.78 | 1.06 |
| 107 | 6.25 | Cl 60% | 0.91 | 1.17 | 1.10 | 1.06 |
| 108 | 6.37 | Cl 70% | 1.24 | 1.73 | 1.23 | 1.40 |
| 109 | 6.42 | Cl 75% | 0.96 | 1.54 | 1.27 | 1.26 |
| 110 | 6.53 | Cl 65% | 0.89 | 1.43 | 1.51 | 1.28 |
| 111 | 6.60 | Cl 77% | 0.74 | 1.31 | 1.28 | 1.11 |
| 112 | 7.02 | Cl 68% | 1.10 | 1.02 | 1.52 | 1.21 |
| 113 | 7.09 | Cl 73% | 1.22 | 1.12 | 1.55 | 1.29 |
| 114 | 7.27 | Cl 87% | 0.47 | 0.69 | 0.09 | 0.42 |
| 115 | 7.29 | Cl 83% | 0.33 | 0.71 | 0.21 | 0.42 |
| 116 | 7.31 | Cl 85% | 0.38 | 0.67 | −0.13 | 0.31 |
| 117 | 7.49 | Cl 79% | 0.70 | 1.29 | 0.27 | 0.75 |
| 118 | 7.51 | Cl 84% | 0.79 | 0.99 | 0.64 | 0.80 |
| 119 | 7.68 | Cl 76% | 0.85 | 1.31 | 0.75 | 0.97 |
| 120 | 7.88 | Cl 76% | 1.01 | 0.86 | 0.96 | 0.94 |
| 121 | 7.97 | Cl 85% | 0.61 | 1.15 | 1.27 | 1.01 |
| 122 | 7.99 | Cl 83% | 0.71 | 0.73 | 0.54 | 0.66 |
| 123 | 8.04 | Cl 82% | 0.67 | 1.08 | 0.91 | 0.89 |
| 124 | 8.11 | Cl 81% | 0.66 | 0.74 | 1.02 | 0.81 |
| 125 | 8.16 | Cl 83% | 0.93 | 0.70 | 0.67 | 0.76 |
| 126 | 8.27 | Cl 91% | 0.69 | 1.14 | 0.50 | 0.78 |
| 127 | 8.35 | Cl 86% | 0.76 | 0.99 | 1.06 | 0.94 |
| 128 | 8.43 | Cl 92% | 0.78 | 0.95 | 0.31 | 0.68 |
| 129 | 8.54 | Cl 91% | 0.40 | 0.50 | 0.57 | 0.49 |
| 130 | 8.77 | Cl 73% | 0.83 | 1.07 | −0.05 | 0.62 |
| 131 | 8.94 | Cl 76% | 1.18 | 1.04 | 0.54 | 0.92 |
| 132 | 9.01 | Cl 75% | 1.17 | 1.29 | 0.20 | 0.89 |
| 133 | 9.17 | Cl 70% | 0.55 | 1.14 | 1.37 | 1.02 |
| 134 | 9.60 | Cl 61% | 0.43 | 1.55 | 2.28 | 1.42 |
| 135 | 10.39 | Cl 56% | 0.10 | 1.43 | 0.80 | 0.77 |

Over the whole mesh, with the branches numbered by frequency at each wave vector:

| Branch | Range (THz) | Mean γ | Its standard deviation | Heat capacity at 300 K (k) | Mostly |
| --- | --- | --- | --- | --- | --- |
| 1 | 0.24i to 0.51 | −4.04 | 4.00 | 0.944 | Cu 66% |
| 2 | 0.22 to 0.63 | 0.33 | 2.34 | 0.999 | Cu 65% |
| 3 | 0.36 to 0.70 | 0.10 | 2.02 | 0.999 | Cu 66% |
| 4 | 0.52 to 0.83 | 0.14 | 2.38 | 0.999 | Cu 60% |
| 5 | 0.58 to 0.96 | 0.24 | 1.55 | 0.999 | Cu 59% |
| 6 | 0.76 to 1.00 | 0.30 | 1.08 | 0.998 | Cu 59% |
| 7 | 0.84 to 1.03 | 0.43 | 1.11 | 0.998 | Cu 60% |
| 8 | 0.89 to 1.07 | 0.13 | 1.13 | 0.998 | Cu 62% |
| 9 | 0.96 to 1.14 | 0.04 | 1.06 | 0.998 | Cu 60% |
| 10 | 1.02 to 1.17 | −0.52 | 1.30 | 0.997 | Cu 61% |
| 11 | 1.07 to 1.22 | 0.03 | 1.12 | 0.997 | Cu 59% |
| 12 | 1.10 to 1.25 | 0.21 | 0.82 | 0.997 | Cu 60% |
| 13 | 1.15 to 1.29 | 0.13 | 0.81 | 0.997 | Cu 64% |
| 14 | 1.19 to 1.34 | 0.38 | 0.63 | 0.997 | Cu 64% |
| 15 | 1.22 to 1.37 | 0.92 | 0.56 | 0.996 | Cu 60% |
| 16 | 1.27 to 1.41 | 0.68 | 0.57 | 0.996 | Cu 60% |
| 17 | 1.30 to 1.44 | 0.87 | 0.42 | 0.996 | Cu 60% |
| 18 | 1.35 to 1.46 | 0.78 | 0.40 | 0.996 | Cu 61% |
| 19 | 1.38 to 1.49 | 0.90 | 0.37 | 0.996 | Cu 60% |
| 20 | 1.41 to 1.53 | 0.75 | 0.37 | 0.995 | Cu 61% |
| 21 | 1.46 to 1.57 | 0.64 | 0.43 | 0.995 | Cu 61% |
| 22 | 1.48 to 1.59 | 0.81 | 0.38 | 0.995 | Cu 60% |
| 23 | 1.51 to 1.62 | 0.87 | 0.29 | 0.995 | Cu 60% |
| 24 | 1.54 to 1.67 | 0.71 | 0.39 | 0.994 | Cu 60% |
| 25 | 1.58 to 1.70 | 0.55 | 0.48 | 0.994 | Cu 60% |
| 26 | 1.61 to 1.74 | 0.60 | 0.40 | 0.994 | Cu 58% |
| 27 | 1.67 to 1.77 | 0.73 | 0.48 | 0.994 | Cu 54% |
| 28 | 1.70 to 1.80 | 0.68 | 0.47 | 0.993 | Cu 52% |
| 29 | 1.75 to 1.84 | 0.74 | 0.49 | 0.993 | Cu 50% |
| 30 | 1.78 to 1.93 | 1.00 | 0.36 | 0.993 | Cu 44% |
| 31 | 1.82 to 1.95 | 1.06 | 0.30 | 0.992 | Cu 42% |
| 32 | 1.87 to 2.00 | 1.15 | 0.24 | 0.992 | Cl 41% |
| 33 | 1.92 to 2.04 | 1.25 | 0.25 | 0.992 | Cu 42% |
| 34 | 1.97 to 2.09 | 1.19 | 0.23 | 0.991 | Cu 41% |
| 35 | 2.03 to 2.12 | 1.23 | 0.22 | 0.991 | Cu 41% |
| 36 | 2.06 to 2.16 | 1.14 | 0.25 | 0.991 | Cl 41% |
| 37 | 2.09 to 2.20 | 1.20 | 0.20 | 0.990 | Cl 41% |
| 38 | 2.14 to 2.23 | 1.17 | 0.24 | 0.990 | Cl 42% |
| 39 | 2.18 to 2.27 | 1.16 | 0.23 | 0.990 | Cl 42% |
| 40 | 2.21 to 2.33 | 1.17 | 0.26 | 0.989 | Cl 41% |
| 41 | 2.25 to 2.35 | 1.14 | 0.22 | 0.989 | Cl 40% |
| 42 | 2.30 to 2.41 | 1.20 | 0.19 | 0.988 | Cl 41% |
| 43 | 2.34 to 2.46 | 1.22 | 0.27 | 0.988 | Cl 45% |
| 44 | 2.39 to 2.51 | 1.26 | 0.19 | 0.987 | Cl 45% |
| 45 | 2.44 to 2.58 | 1.24 | 0.19 | 0.987 | Cl 47% |
| 46 | 2.49 to 2.65 | 1.32 | 0.24 | 0.986 | Cl 49% |
| 47 | 2.55 to 2.72 | 1.42 | 0.19 | 0.985 | Cl 51% |
| 48 | 2.58 to 2.75 | 1.60 | 0.25 | 0.985 | Cl 49% |
| 49 | 2.63 to 2.81 | 1.56 | 0.21 | 0.984 | Cl 51% |
| 50 | 2.70 to 2.87 | 1.55 | 0.23 | 0.984 | Cl 52% |
| 51 | 2.80 to 2.91 | 1.69 | 0.17 | 0.983 | Cl 49% |
| 52 | 2.83 to 2.97 | 1.61 | 0.17 | 0.982 | Cl 56% |
| 53 | 2.87 to 3.02 | 1.49 | 0.16 | 0.982 | Cl 57% |
| 54 | 2.96 to 3.07 | 1.43 | 0.17 | 0.981 | Cl 47% |
| 55 | 3.02 to 3.14 | 1.32 | 0.17 | 0.980 | Cl 61% |
| 56 | 3.13 to 3.23 | 1.23 | 0.12 | 0.979 | Cl 62% |
| 57 | 3.20 to 3.32 | 1.25 | 0.13 | 0.978 | Cl 63% |
| 58 | 3.26 to 3.37 | 1.28 | 0.11 | 0.977 | Cl 58% |
| 59 | 3.31 to 3.45 | 1.38 | 0.15 | 0.976 | Cl 63% |
| 60 | 3.39 to 3.49 | 1.46 | 0.15 | 0.975 | Cl 55% |
| 61 | 3.46 to 3.57 | 1.29 | 0.19 | 0.974 | Cl 51% |
| 62 | 3.52 to 3.65 | 1.52 | 0.19 | 0.973 | Cl 50% |
| 63 | 3.55 to 3.78 | 1.35 | 0.18 | 0.972 | Cl 52% |
| 64 | 3.62 to 3.81 | 1.22 | 0.18 | 0.971 | Cl 67% |
| 65 | 3.72 to 3.86 | 1.27 | 0.15 | 0.970 | Cl 64% |
| 66 | 3.78 to 3.90 | 1.29 | 0.12 | 0.969 | Cl 63% |
| 67 | 3.83 to 3.97 | 1.42 | 0.17 | 0.968 | Cl 64% |
| 68 | 3.91 to 4.01 | 1.47 | 0.22 | 0.967 | Cl 63% |
| 69 | 3.95 to 4.05 | 1.51 | 0.19 | 0.966 | Cl 61% |
| 70 | 4.02 to 4.10 | 1.62 | 0.22 | 0.965 | Cl 57% |
| 71 | 4.09 to 4.17 | 1.64 | 0.17 | 0.964 | Cl 61% |
| 72 | 4.16 to 4.23 | 1.68 | 0.13 | 0.963 | Cl 58% |
| 73 | 4.19 to 4.34 | 1.70 | 0.14 | 0.962 | Cl 54% |
| 74 | 4.28 to 4.38 | 1.68 | 0.17 | 0.961 | Cl 58% |
| 75 | 4.32 to 4.41 | 1.54 | 0.18 | 0.960 | Cl 60% |
| 76 | 4.39 to 4.49 | 1.62 | 0.15 | 0.959 | Cl 46% |
| 77 | 4.44 to 4.59 | 1.77 | 0.18 | 0.958 | Cl 49% |
| 78 | 4.50 to 4.63 | 1.81 | 0.17 | 0.957 | Cl 55% |
| 79 | 4.55 to 4.67 | 1.77 | 0.15 | 0.956 | Cl 61% |
| 80 | 4.60 to 4.73 | 1.84 | 0.16 | 0.955 | Cl 58% |
| 81 | 4.69 to 4.79 | 1.68 | 0.15 | 0.954 | Cl 58% |
| 82 | 4.76 to 4.85 | 1.92 | 0.11 | 0.952 | Cl 57% |
| 83 | 4.79 to 4.90 | 1.87 | 0.12 | 0.951 | Cl 55% |
| 84 | 4.82 to 4.94 | 1.87 | 0.13 | 0.950 | Cl 57% |
| 85 | 4.89 to 4.99 | 1.88 | 0.13 | 0.949 | Cl 55% |
| 86 | 4.94 to 5.05 | 1.67 | 0.14 | 0.948 | Cl 52% |
| 87 | 5.01 to 5.10 | 1.66 | 0.21 | 0.947 | Cl 60% |
| 88 | 5.07 to 5.15 | 1.51 | 0.15 | 0.946 | Cl 60% |
| 89 | 5.11 to 5.19 | 1.46 | 0.15 | 0.945 | Cl 63% |
| 90 | 5.15 to 5.22 | 1.41 | 0.13 | 0.945 | Cl 66% |
| 91 | 5.20 to 5.27 | 1.44 | 0.11 | 0.944 | Cl 70% |
| 92 | 5.23 to 5.34 | 1.36 | 0.07 | 0.943 | Cl 63% |
| 93 | 5.32 to 5.38 | 1.20 | 0.08 | 0.941 | Cl 53% |
| 94 | 5.36 to 5.51 | 1.32 | 0.12 | 0.939 | Cl 54% |
| 95 | 5.43 to 5.56 | 1.38 | 0.11 | 0.938 | Cl 55% |
| 96 | 5.51 to 5.65 | 1.51 | 0.17 | 0.936 | Cl 55% |
| 97 | 5.62 to 5.73 | 1.44 | 0.14 | 0.934 | Cl 59% |
| 98 | 5.69 to 5.77 | 1.44 | 0.14 | 0.933 | Cl 56% |
| 99 | 5.74 to 5.82 | 1.37 | 0.12 | 0.932 | Cl 59% |
| 100 | 5.80 to 5.88 | 1.31 | 0.11 | 0.930 | Cl 59% |
| 101 | 5.86 to 5.95 | 1.24 | 0.14 | 0.929 | Cl 63% |
| 102 | 5.89 to 6.00 | 1.28 | 0.12 | 0.928 | Cl 62% |
| 103 | 5.96 to 6.04 | 1.18 | 0.12 | 0.926 | Cl 68% |
| 104 | 6.00 to 6.12 | 1.15 | 0.11 | 0.925 | Cl 66% |
| 105 | 6.07 to 6.19 | 1.15 | 0.14 | 0.924 | Cl 63% |
| 106 | 6.09 to 6.30 | 1.04 | 0.18 | 0.922 | Cl 63% |
| 107 | 6.23 to 6.38 | 1.11 | 0.10 | 0.920 | Cl 66% |
| 108 | 6.32 to 6.45 | 1.20 | 0.09 | 0.917 | Cl 70% |
| 109 | 6.41 to 6.53 | 1.16 | 0.09 | 0.915 | Cl 67% |
| 110 | 6.48 to 6.64 | 1.17 | 0.09 | 0.913 | Cl 67% |
| 111 | 6.60 to 6.76 | 1.10 | 0.05 | 0.910 | Cl 76% |
| 112 | 6.80 to 7.02 | 1.17 | 0.09 | 0.904 | Cl 71% |
| 113 | 6.89 to 7.11 | 1.20 | 0.07 | 0.902 | Cl 71% |
| 114 | 7.21 to 7.37 | 0.60 | 0.12 | 0.894 | Cl 85% |
| 115 | 7.26 to 7.43 | 0.52 | 0.15 | 0.893 | Cl 84% |
| 116 | 7.29 to 7.48 | 0.52 | 0.11 | 0.891 | Cl 85% |
| 117 | 7.46 to 7.62 | 0.82 | 0.14 | 0.888 | Cl 83% |
| 118 | 7.51 to 7.71 | 0.83 | 0.11 | 0.885 | Cl 80% |
| 119 | 7.65 to 7.78 | 0.89 | 0.10 | 0.882 | Cl 78% |
| 120 | 7.73 to 7.91 | 0.87 | 0.09 | 0.878 | Cl 81% |
| 121 | 7.88 to 7.98 | 0.77 | 0.12 | 0.876 | Cl 81% |
| 122 | 7.96 to 8.03 | 0.90 | 0.11 | 0.874 | Cl 82% |
| 123 | 8.02 to 8.14 | 0.84 | 0.07 | 0.872 | Cl 83% |
| 124 | 8.07 to 8.21 | 0.82 | 0.09 | 0.870 | Cl 84% |
| 125 | 8.16 to 8.32 | 0.82 | 0.08 | 0.867 | Cl 84% |
| 126 | 8.23 to 8.38 | 0.82 | 0.09 | 0.865 | Cl 86% |
| 127 | 8.32 to 8.45 | 0.81 | 0.07 | 0.863 | Cl 86% |
| 128 | 8.41 to 8.58 | 0.69 | 0.05 | 0.860 | Cl 89% |
| 129 | 8.52 to 8.76 | 0.52 | 0.02 | 0.856 | Cl 86% |
| 130 | 8.77 to 8.84 | 0.62 | 0.01 | 0.850 | Cl 73% |
| 131 | 8.94 to 9.04 | 0.89 | 0.02 | 0.844 | Cl 76% |
| 132 | 9.00 to 9.11 | 0.86 | 0.02 | 0.842 | Cl 75% |
| 133 | 9.16 to 9.21 | 0.99 | 0.01 | 0.838 | Cl 70% |
| 134 | 9.59 to 9.63 | 1.42 | 0.01 | 0.824 | Cl 61% |
| 135 | 10.39 to 10.42 | 0.77 | 0.00 | 0.798 | Cl 56% |

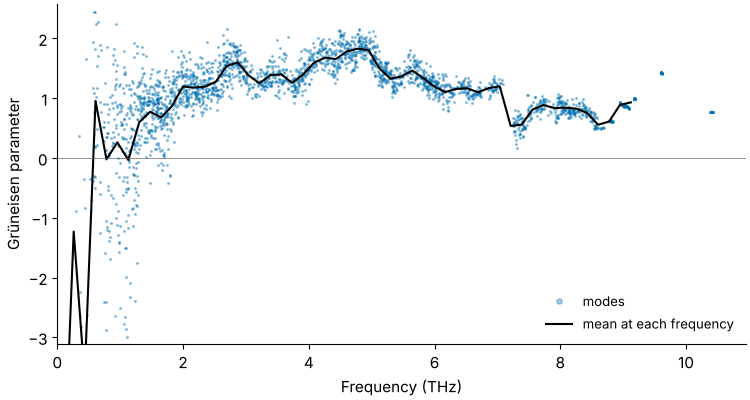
The volume Grüneisen parameters of 2,500 modes of S533 picked at random from the mesh, of which 30 lie outside the plot. A positive one softens as the crystal swells. Modes with a negative one hold 5.3% of the heat capacity at 300 K.

#### Expansion to first order

Warming at a fixed cell builds up a thermal pressure, positive in compression, whose slope with temperature is Σ c·γᵢ/V over the modes, where c is a mode's heat capacity. Letting the cell yield turns that into α = S·Σ c·γ/V. At 300 K, Cv = 2.8554 k per atom and V = 22.163 Å³ per atom, so Cv/V = 1.7788 MPa/K.

| Direction | γ, weighted by heat capacity | Thermal pressure's slope (MPa/K) | α (10⁻⁶/K) |
| --- | --- | --- | --- |
| xx | 1.396 | 2.483 | 47.77 |
| yy | 1.140 | 2.027 | 29.90 |
| zz | 0.656 | 1.167 | −9.09 |
| yz | 0.238 | 0.424 | 39.47 |
| xz | 0.083 | 0.147 | 4.62 |
| xy | 0.088 | 0.157 | 16.88 |

The first three add up to a volume coefficient of 68.6×10⁻⁶/K, and the shears are engineering strains. The tensor's principal values are −17.4, 33.0, 52.9×10⁻⁶/K. Zero-point motion alone swells the static cell by 0.79% in volume. The heat capacity at constant pressure adds T·V·α·C·α, which is 0.0909 k per atom at 300 K.

| T (K) | γ = αBV/Cv | α along a (10⁻⁶/K) | along b | along c | α volume | Volume over the static one (%) | Cp (J/(K mol of atoms)) |
| --- | --- | --- | --- | --- | --- | --- | --- |
| 30 | 0.535 | 15.32 | −18.46 | 11.93 | 9.10 | 0.790 | 5.915 |
| 40 | 0.707 | 20.85 | −18.45 | 15.20 | 16.79 | 0.803 | 8.267 |
| 50 | 0.812 | 25.65 | −18.13 | 18.33 | 24.23 | 0.823 | 10.396 |
| 75 | 0.932 | 34.23 | −17.39 | 24.94 | 39.30 | 0.904 | 14.720 |
| 100 | 0.972 | 39.18 | −17.02 | 29.55 | 49.23 | 1.016 | 17.729 |
| 125 | 0.988 | 42.09 | −16.87 | 32.63 | 55.60 | 1.147 | 19.770 |
| 150 | 0.995 | 43.88 | −16.82 | 34.69 | 59.79 | 1.292 | 21.172 |
| 200 | 1.000 | 45.84 | −16.81 | 37.12 | 64.62 | 1.604 | 22.888 |
| 250 | 1.002 | 46.81 | −16.83 | 38.41 | 67.13 | 1.934 | 23.867 |
| 300 | 1.003 | 47.36 | −16.85 | 39.15 | 68.58 | 2.274 | 24.496 |
| 350 | 1.003 | 47.69 | −16.86 | 39.62 | 69.48 | 2.619 | 24.944 |
| 400 | 1.004 | 47.92 | −16.87 | 39.94 | 70.08 | 2.968 | 25.289 |
| 450 | 1.004 | 48.07 | −16.88 | 40.15 | 70.50 | 3.320 | 25.572 |
| 500 | 1.004 | 48.18 | −16.89 | 40.31 | 70.80 | 3.673 | 25.815 |
| 600 | 1.004 | 48.32 | −16.89 | 40.52 | 71.20 | 4.383 | 26.230 |

Under 30 K the mesh is too coarse for the few modes that count. By 700 K the strain from warming has passed 1.7% in the mean or 3% in one direction, and a theory of first order gives no value.

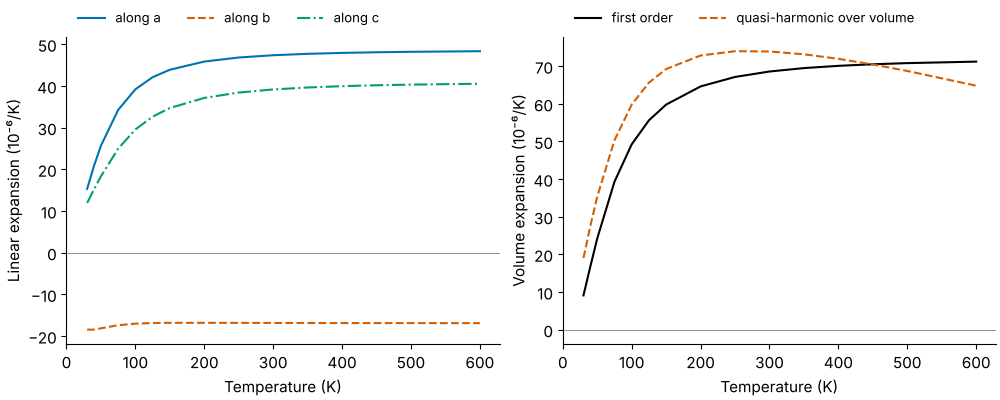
The coefficients of thermal expansion of S533, along the conventional cell's axes to first order (left) and of its volume (right). The first-order curves end before the strain from warming passes 1.7% in the mean or 3% in one direction. The quasi-harmonic curve ends where its least free energy leaves the volumes in the fit, or at 1,000 K.

#### The quasi-harmonic approximation over volume

At each of these volumes the cell's shape and the atoms were relaxed in the static potential, and the phonons were calculated again. Energies are in meV per atom, the static one being measured from the static minimum.

| Change (%) | Volume (Å³/atom) | Static energy | Static pressure (GPa) | Lowest mode (THz) | Mean (THz) | Phonons' free energy at 0 K | 300 K | 600 K | 900 K | In the fit |
| --- | --- | --- | --- | --- | --- | --- | --- | --- | --- | --- |
| −3.5 | 21.387 | 2.42 | 1.048 | 0.24i | 4.391 | 27.24 | −41.75 | −194.12 | −386.38 | yes |
| −2.0 | 21.719 | 0.76 | 0.565 | 0.23i | 4.309 | 26.73 | −43.33 | −197.18 | −390.92 | yes |
| −1.0 | 21.941 | 0.18 | 0.271 | 0.24i | 4.257 | 26.41 | −44.40 | −199.25 | −394.01 | yes |
| 0.0 | 22.163 | 0.00 | 0.000 | 0.24i | 4.208 | 26.11 | −45.37 | −201.13 | −396.81 | yes |
| 1.0 | 22.384 | 0.17 | −0.249 | 0.24i | 4.166 | 25.84 | −46.09 | −202.52 | −398.88 | yes |
| 2.0 | 22.606 | 0.68 | −0.474 | 0.24i | 4.120 | 25.56 | −47.10 | −204.47 | −401.79 | yes |
| 3.5 | 22.938 | 1.97 | −0.760 | 0.25i | 4.067 | 25.23 | −48.30 | −206.81 | −405.27 | yes |
| 5.0 | 23.271 | 3.67 | −0.949 | 0.26i | 4.042 | 25.08 | −49.14 | −208.45 | −407.72 | yes |
| 7.0 | 23.714 | 6.65 | −1.192 | 0.28i | 3.992 | 24.77 | −50.63 | −211.39 | −412.11 | no |
| 9.5 | 24.268 | 10.17 | −1.294 | 0.30i | 3.980 | 24.69 | −51.24 | −212.58 | −413.85 | no |

Modes that are imaginary or under 0.1 THz are left out of the sums, and take their entropy with them. So the fit uses the longest run of volumes round the static one in which a real lowest mode keeps a third of its frequency, the share that is left out changes by under 0.05%, the cell relaxed, and the results lie on smooth curves.

The static energy is fitted by a third-order Birch–Murnaghan curve, which gives the calculated pressures within 0.04 GPa, and the phonons' free energy by a parabola, which misses it at 300 K by at most 0.132 meV per atom. Their sum F is least at the equilibrium volume. There B = V·∂²F/∂V², α = (∂s/∂V)/B with s the entropy, and Cp = Cv + T·V·B·α².

| T (K) | Volume (Å³/atom) | B (GPa) | α volume (10⁻⁶/K) | The same to first order | Cp (J/(K mol of atoms)) |
| --- | --- | --- | --- | --- | --- |
| 0 | 22.3256 | 25.5 | 0.0 | 0.0 | 0.000 |
| 50 | 22.3426 | 25.3 | 35.3 | 24.2 | 10.486 |
| 75 | 22.3671 | 25.1 | 50.3 | 39.3 | 14.818 |
| 100 | 22.3981 | 24.9 | 59.8 | 49.2 | 17.813 |
| 125 | 22.4335 | 24.6 | 65.6 | 55.6 | 19.828 |
| 150 | 22.4711 | 24.4 | 69.2 | 59.8 | 21.200 |
| 200 | 22.5517 | 24.0 | 72.8 | 64.6 | 22.852 |
| 250 | 22.6346 | 23.7 | 74.0 | 67.1 | 23.760 |
| 300 | 22.7184 | 23.5 | 73.9 | 68.6 | 24.314 |
| 350 | 22.8022 | 23.2 | 73.1 | 69.5 | 24.680 |
| 400 | 22.8851 | 23.1 | 71.9 | 70.1 | 24.935 |
| 450 | 22.9666 | 22.9 | 70.4 | 70.5 | 25.121 |
| 500 | 23.0466 | 22.9 | 68.7 | 70.8 | 25.259 |
| 600 | 23.2011 | 22.8 | 64.8 | 71.2 | 25.441 |

By 700 K the least free energy has left the volumes in the fit, and no value is given.

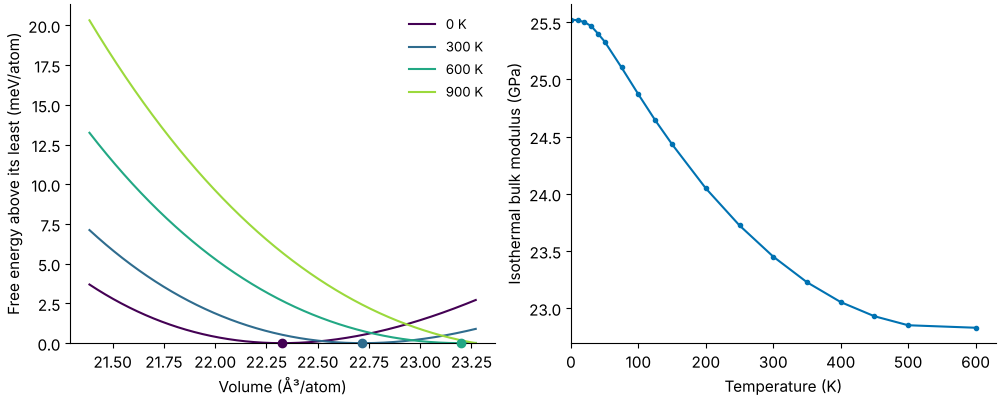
The fitted quasi-harmonic free energy of S533 against volume, each curve measured from its own lowest value, with a dot on each minimum that lies inside the range (left). The bulk modulus is the curvature at the minimum (right).

#### Error bars

The first-order calculation was repeated with a supercell of 135 atoms, a mesh of 6×4×4 and strains of ±1.0%. Its lowest mode is 0.39i THz. At 300 K the two runs give the following.

| Run | α along a (10⁻⁶/K) | along b | along c | α volume | γ = αBV/Cv | Static B (GPa) | Cp (J/(K mol of atoms)) | Entropy (J/(K mol of atoms)) |
| --- | --- | --- | --- | --- | --- | --- | --- | --- |
| Main | 47.36 | −16.85 | 39.15 | 68.58 | 1.00 | 26.01 | 24.50 | 40.77 |
| Repeated | 43.63 | 2.95 | 34.60 | 80.92 | 1.18 | 25.97 | 24.56 | 40.78 |

The fit over volume was repeated without an outer volume.

| Fit | B (GPa) | α volume (10⁻⁶/K) |
| --- | --- | --- |
| All volumes | 23.45 | 73.90 |
| Without the smallest | 23.40 | 74.10 |
| Without the largest | 24.19 | 74.84 |

| Value | Source | Arithmetic | Change |
| --- | --- | --- | --- |
| Volume expansion, first order (10⁻⁶/K) | supercell, mesh and strain | 80.92 − 68.58 | 12.34 |
| Volume expansion, first order (10⁻⁶/K) | the two theories | 73.90 − 68.58 | 5.32 |
| Volume expansion, quasi-harmonic over volume (10⁻⁶/K) | the two theories | 68.58 − 73.90 | −5.32 |
| Volume expansion, quasi-harmonic over volume (10⁻⁶/K) | the fit's range | 74.84 − 73.90 | 0.94 |
| Grüneisen parameter, αBV/Cv | supercell, mesh and strain | 1.18 − 1.00 | 0.18 |
| Grüneisen parameter, αBV/Cv | the two theories | 5.32 × 0.0146, which is BV/Cv in 10⁶ K | 0.08 |
| Cp (J/(K mol of atoms)) | supercell, mesh and strain | 24.56 − 24.50 | 0.06 |
| Cp (J/(K mol of atoms)) | the expansion's bar | 2 × 13.44/103.29 × 0.76, which is Cp − Cv; 103.29 is the sum of the principal expansions without their signs | 0.20 |
| Vibrational entropy (J/(K mol of atoms)) | supercell, mesh and strain | 40.78 − 40.77 | 0.01 |
| Static bulk modulus (GPa) | supercell, mesh and strain | 25.97 − 26.01 | −0.04 |
| Bulk modulus, quasi-harmonic over volume (GPa) | the fit's range | 24.19 − 23.45 | 0.74 |

A value's bar is the root of the sum of the squares of its changes, and at least one in the last place that is printed.

### The polymorph's values

| At 300 K | Value | Error bar | The bar covers |
| --- | --- | --- | --- |
| Volume expansion, first order (10⁻⁶/K) | 68.6 | ±13.4 | supercell, mesh and strain; the two theories |
| Volume expansion, quasi-harmonic over volume (10⁻⁶/K) | 73.9 | ±5.4 | the two theories; the fit's range |
| Grüneisen parameter, αBV/Cv | 1.00 | ±0.20 | supercell, mesh and strain; the two theories |
| Cp (J/(K mol of atoms)) | 24.50 | ±0.21 | supercell, mesh and strain; the expansion's bar |
| Vibrational entropy (J/(K mol of atoms)) | 40.77 | ±0.01 | supercell, mesh and strain |
| Static bulk modulus (GPa) | 26.0 | ±0.1 | supercell, mesh and strain |
| Bulk modulus, quasi-harmonic over volume (GPa) | 23.5 | ±0.7 | the fit's range |
| Cp (J/(g K)) | 0.517 | ±0.004 | supercell, mesh and strain; the expansion's bar |
| Debye temperature of the hot limit, from the mean square frequency (K) | 302 | not calculated | nothing |

The linear expansion of S533 at 300 K, to first order and in 10⁻⁶/K, is:

| Run | Along a | Along b | Along c | Least principal value | Middle | Greatest |
| --- | --- | --- | --- | --- | --- | --- |
| Main | 47.4 | −16.8 | 39.2 | −17.4 | 33.0 | 52.9 |
| Repeated with other settings | 43.6 | 2.9 | 34.6 | 0.1 | 22.1 | 58.7 |

As a test, six supercells were drawn from the harmonic phonons' own distribution of displacements, with zero-point motion. This is the rms force that the harmonic constants miss in them, as a share of the whole, at the first of 100, 300 and 600 K where it passes 40%. A large share need not shift an element's mean frequency much.

| T (K) | All atoms of S533 | Na | Cl | Cu | Te |
| --- | --- | --- | --- | --- | --- |
| 100 | 59% | 40% | 41% | 78% | 29% |

No bar covers anharmonicity beyond the quasi-harmonic level or the functional's error. For these phonons DFT's structure of S533 was relaxed afresh in the learned potential, which changed it by 1.8% in volume and up to 0.56 Å in an atom's place. The phonons are those of the result, which can differ from the search's structure too. With the force constants interpolated between the supercell's own wave vectors, S533 has imaginary modes down to 0.26i THz, which are left out of any sum that meets them. At q = (−1/22, 1/11, 5/22) in the conventional cell's reciprocal axes, interpolation gives 0.26i THz, and a supercell that holds that wave vector gives 0.36 THz. So that mode is an artefact of the interpolation. In S533 59% of the rms force at 100 K isn't harmonic, so its values at that temperature and above are rough. No separate long-range electric term is added to the phonons, so the splitting of longitudinal from transverse optical modes is missing at Γ and rough near it. Values above room temperature assume that the phase survives.

The route over volume fits a parabola to the phonons' free energy and entropy. On the same volumes, other polynomials give:

| T (K) | Fit | Volume expansion (10⁻⁶/K) | Bulk modulus (GPa) |
| --- | --- | --- | --- |
| 300 | Parabola, as above | 73.9 | 23.5 |
| 300 | Cubic | 70.5 | 24.7 |
| 300 | Quartic | 72.4 | 25.1 |
| 600 | Parabola, as above | 64.8 | 22.8 |
| 600 | Cubic | 50.0 | 28.3 |
| 600 | Quartic | 30.5 | 44.9 |

So these quasi-harmonic values hang on the fit's order, which no bar covers. The higher orders also follow the noise more, so they don't replace the parabola's.

